# Simulated properties of Sc5Sb2H21, polymorph S151

The nominal charges in Sc5Sb2H21 are Sc +3, Sb +3 and H -1. A structure search gave the polymorphs and their orderings their names. “The learned potential” is the interatomic potential of that search. These logs supplement a report on the compound, whose other calculations supply the inputs that aren't derived here.

S151, an ordered state, as relaxed in r²SCAN+rVV10 with no U, in fractional coordinates:
P1; a 5.686, b 5.714, c 22.237, α 86.7, β 83.7, γ 78.3
Sc 0.736 0.127 0.327
Sc 0.022 0.822 0.681
Sc 0.661 0.547 0.449
Sc 0.913 0.178 0.570
Sc 0.112 0.655 0.519
Sc 0.245 0.140 0.446
Sc 0.209 0.635 0.364
Sc 0.541 0.797 0.590
Sc 0.359 0.254 0.676
Sc 0.492 0.780 0.749
Sb 0.759 0.024 0.461
Sb 0.242 0.138 0.313
Sb 0.732 0.628 0.317
Sb 0.815 0.402 0.681
H 0.799 0.531 0.535
H 0.536 0.553 0.947
H 0.368 0.757 0.084
H 0.355 0.701 0.055
H 0.902 0.604 0.009
H 0.820 0.818 0.760
H 0.797 0.680 0.165
H 0.844 0.144 0.228
H 0.051 0.420 0.835
H 0.555 0.147 0.593
H 0.340 0.693 0.205
H 0.238 0.642 0.196
H 0.596 0.921 0.671
H 0.258 0.574 0.727
H 0.817 0.720 0.133
H 0.711 0.132 0.228
H 0.036 0.411 0.869
H 0.451 0.594 0.526
H 0.200 0.997 0.727
H 0.214 0.959 0.529
H 0.028 0.494 0.439
H 0.466 0.124 0.754
H 0.209 0.032 0.623
H 0.187 0.308 0.526
H 0.435 0.491 0.945
H 0.953 0.686 0.986
H 0.272 0.607 0.619
H 0.306 0.775 0.440
H 0.392 0.420 0.425
H 0.898 0.836 0.592
H 0.163 0.109 0.952
H 0.695 0.003 0.899
H 0.193 0.221 0.129
H 0.288 0.885 0.843
H 0.187 0.873 0.824
H 0.236 0.194 0.160
H 0.566 0.432 0.807
H 0.679 0.236 0.076
H 0.768 0.156 0.056
H 0.559 0.518 0.833
H 0.729 0.981 0.866
H 0.230 0.062 0.979
Sc has 2 to 9 H at 1.91–2.41 Å (uncounted ones from 2.40); H–H contacts of 0.74–0.77 Å.
By those neighbours, the Sc polyhedra share corners, edges and faces with one another and form isolated groups and sheets; no two Sb share an anion. All the bonds between cations and anions together form isolated groups and sheets.

A calculation below may use another cell or other axes, or relax the structure again.

## Charges and bonding of Sc5Sb2H21 in polymorph S151

It is one ordered structure, in space group P1.

Bader's analysis divides space at the surfaces across which the electron density has no gradient, so that each nucleus has a basin. The basins were found in the density of all electrons, rebuilt from the projector-augmented waves, with the weights of Yu and Trinkle in critic2. The smooth valence density was then added up in them, since a grid can't resolve the cusps at the nuclei.

The cell has 56 atoms, and these vectors in Å, which fix the axes x, y and z and all fractional coordinates: a₁ = (5.6860, 0.0093, -0.0001); a₂ = (1.1501, 5.5966, -0.0015); a₃ = (2.4226, 0.8255, 22.0897). The density is that of r²SCAN+rVV10 in VASP at 600 eV, on a 6×6×2 mesh of k-points, and is tabulated on a grid of 90×90×320 points.

```
       N       E                     dE             d eps       ncg     rms          rms(c)
DAV:   1    -0.400719876760E+03   -0.40072E+03   -0.76772E+00 24888   0.435E+01    0.336E+00
DAV:   2    -0.400338427092E+03    0.38145E+00   -0.50900E+00 24856   0.578E+01    0.245E+00
DAV:   3    -0.400139519194E+03    0.19891E+00   -0.34132E+00 25128   0.202E+01    0.105E+00
DAV:   4    -0.400110924862E+03    0.28594E-01   -0.55412E-01 25168   0.787E+00    0.573E-01
DAV:   5    -0.400117320161E+03   -0.63953E-02   -0.10102E-01 25280   0.288E+00    0.376E-01
DAV:   6    -0.400116488032E+03    0.83213E-03   -0.23861E-02 25280   0.222E+00    0.168E-01
DAV:   7    -0.400115702735E+03    0.78530E-03   -0.84650E-03 25248   0.607E-01    0.737E-02
DAV:   8    -0.400115454324E+03    0.24841E-03   -0.32050E-03 23424   0.446E-01    0.510E-02
DAV:   9    -0.400115193018E+03    0.26131E-03   -0.90824E-04 20816   0.239E-01    0.223E-02
DAV:  10    -0.400115058597E+03    0.13442E-03   -0.50905E-04 17808   0.154E-01    0.144E-02
DAV:  11    -0.400115066125E+03   -0.75281E-05   -0.34883E-04 17264   0.107E-01    0.115E-02
DAV:  12    -0.400115058047E+03    0.80786E-05   -0.89620E-05 14224   0.904E-02
   1 F= -.40011506E+03 E0= -.40009894E+03  d E =-.322345E-01
```

This is critic2's table, with the atoms in order of atomic number. Volumes are in bohr³, each of 0.14818 Å³. The last column has the valence electrons in each basin, and the columns cp, ncp and mult, which label the sites, aren't used. Nor are Pop and Lap, the sums of the whole density and its Laplacian, which the cusps spoil.

```
* Integrated atomic properties
# Integrable properties 1 to 4
# Id   cp   ncp   Name  Z   mult     Volume            Pop             Lap          electrons
  1    1    1      H    1   --   4.96952444E+01  1.68822750E+00  1.04828386E+00  1.68820157E+00
  2    2    2      H    1   --   8.21150859E+01  1.00299396E+00  1.27230145E-02  1.00297505E+00
  3    3    3      H    1   --   8.51703123E+01  9.86917857E-01  2.13586664E-02  9.86863652E-01
  4    4    4      H    1   --   8.65211177E+01  1.01465363E+00 -5.44072338E-03  1.01452929E+00
  5    5    5      H    1   --   8.87246536E+01  9.89066386E-01  4.21000306E-03  9.88898079E-01
  6    6    6      H    1   --   8.16674895E+01  1.62488519E+00 -6.98547135E-01  1.62489527E+00
  7    7    7      H    1   --   7.63348548E+01  9.91844815E-01 -4.29771493E-02  9.91981828E-01
  8    8    8      H    1   --   6.01390628E+01  1.02642369E+00 -1.15480348E-01  1.02638844E+00
  9    9    9      H    1   --   6.68175701E+01  9.79180532E-01 -1.03526333E-02  9.79345311E-01
  10   10   10     H    1   --   5.53806119E+01  1.63654287E+00 -8.60726385E-02  1.63652231E+00
  11   11   11     H    1   --   7.02977816E+01  1.00379266E+00 -3.67516083E-02  1.00386762E+00
  12   12   12     H    1   --   7.38441389E+01  1.01800964E+00 -1.12633487E-01  1.01813458E+00
  13   13   13     H    1   --   4.65733617E+01  1.66383143E+00 -1.40409946E+00  1.66382624E+00
  14   14   14     H    1   --   6.69526575E+01  1.67618106E+00  9.47270091E-02  1.67618178E+00
  15   15   15     H    1   --   9.26700016E+01  1.01762671E+00 -1.45530866E-03  1.01759269E+00
  16   16   16     H    1   --   6.62637274E+01  1.02472769E+00 -3.47623148E-02  1.02470230E+00
  17   17   17     H    1   --   8.75678856E+01  1.03008530E+00 -1.95402919E-03  1.03012223E+00
  18   18   18     H    1   --   4.89443674E+01  1.63449043E+00  1.58882483E+00  1.63447988E+00
  19   19   19     H    1   --   5.71489606E+01  1.62957974E+00 -1.94493231E-01  1.62958685E+00
  20   20   20     H    1   --   4.53791232E+01  1.63742441E+00 -2.09707086E+00  1.63742434E+00
  21   21   21     H    1   --   4.84804776E+01  1.68693602E+00  3.73046196E-01  1.68693339E+00
  22   22   22     H    1   --   7.17532660E+01  1.56100124E+00  5.69308903E-01  1.56099483E+00
  23   23   23     H    1   --   4.84582761E+01  1.67042422E+00 -6.99309156E-02  1.67042111E+00
  24   24   24     H    1   --   5.20916135E+01  1.64273973E+00  1.38321816E+00  1.64271824E+00
  25   25   25     H    1   --   8.48141708E+01  9.96666992E-01 -7.74962071E-03  9.96626253E-01
  26   26   26     H    1   --   8.90060708E+01  1.01133235E+00 -1.30792118E-02  1.01128176E+00
  27   27   27     H    1   --   5.88180880E+01  1.68475615E+00  2.18800677E-01  1.68475729E+00
  28   28   28     H    1   --   4.84971637E+01  1.67919334E+00 -3.43798607E-01  1.67918573E+00
  29   29   29     H    1   --   4.54492832E+01  1.66547534E+00  6.84943475E-02  1.66545709E+00
  30   30   30     H    1   --   4.74679592E+01  1.69688092E+00 -2.31731924E-01  1.69687040E+00
  31   31   31     H    1   --   8.58899197E+01  1.00108358E+00  1.34881161E-02  1.00105279E+00
  32   32   32     H    1   --   9.43169756E+01  1.01461197E+00  2.13888167E-02  1.01458305E+00
  33   33   33     H    1   --   9.89344611E+01  1.01898791E+00  1.13478914E-01  1.01894129E+00
  34   34   34     H    1   --   6.65068220E+01  1.04083147E+00 -3.29343596E-03  1.04086781E+00
  35   35   35     H    1   --   5.53420754E+01  9.77616728E-01  5.46837254E-02  9.77629012E-01
  36   36   36     H    1   --   7.82387123E+01  9.89250025E-01 -3.21779149E-02  9.89362755E-01
  37   37   37     H    1   --   5.10160675E+01  9.69867681E-01  4.21255758E-02  9.69870009E-01
  38   38   38     H    1   --   9.57622802E+01  9.90172308E-01 -3.04410064E-02  9.90098440E-01
  39   39   39     H    1   --   1.01077172E+02  1.00964978E+00 -2.44500382E-02  1.00947900E+00
  40   40   40     H    1   --   6.00963122E+01  1.05287001E+00 -2.80473360E-02  1.05293726E+00
  41   41   41     H    1   --   7.27990612E+01  9.96006222E-01 -2.78619692E-03  9.96168010E-01
  42   42   42     H    1   --   9.30403569E+01  9.99014438E-01 -9.18093167E-02  9.98907245E-01
  43   43   43     Sc   21  --   8.30000145E+01  1.90600684E+01 -1.63986618E+00  9.48832615E+00
  44   44   44     Sc   21  --   7.28662429E+01  2.54115438E+01  1.78676593E+00  9.34259556E+00
  45   45   45     Sc   21  --   7.34818939E+01  1.90529465E+01 -1.00636464E+00  9.39962097E+00
  46   46   46     Sc   21  --   7.21584765E+01  1.92767441E+01  4.50331015E-01  9.40626318E+00
  47   47   47     Sc   21  --   6.90165986E+01  2.40625905E+01 -2.24921238E+00  9.31888127E+00
  48   48   48     Sc   21  --   7.37369001E+01  1.96064173E+01  9.95323193E-01  9.41002846E+00
  49   49   49     Sc   21  --   8.46931880E+01  1.89803003E+01 -8.02691671E-02  9.41807713E+00
  50   50   50     Sc   21  --   7.39088308E+01  1.88524091E+01 -2.43468498E-01  9.31924260E+00
  51   51   51     Sc   21  --   7.39197392E+01  1.96353666E+01  3.95232521E-01  9.29020545E+00
  52   52   52     Sc   21  --   7.46522934E+01  1.95458215E+01 -5.34429637E-02  9.32593579E+00
  53   53   53     Sb   51  --   2.30131602E+02  5.07391419E+01  9.52415458E-01  1.65907768E+01
  54   54   54     Sb   51  --   2.90318101E+02  5.10751633E+01  5.57757429E-01  1.63502011E+01
  55   55   55     Sb   51  --   2.86693458E+02  5.03732238E+01  6.67497561E-01  1.63432101E+01
  56   56   56     Sb   51  --   2.47553744E+02  5.18735472E+01 -4.39473641E-01  1.63649733E+01
------------------------------------------------------------------------------------------------
  Sum                            4.74219568E+03  4.60177138E+02  8.81517082E-14  2.12000000E+02
```

critic2 took 6.5 s, reading the grids included, with 16 threads (AMD EPYC).

The basins hold 212.000 of the cell's 212 valence electrons, and fill 702.72 of its 702.72 Å³. An atom's charge is the valence count that the calculation gives it, less the electrons N in its basin. Its radius is that of a sphere of the basin's volume.

| Site | Atoms | Fractional position | Valence | N | Charge (e) | Volume (Å³) | Radius (Å) |
| --- | --- | --- | --- | --- | --- | --- | --- |
| Sc1 | 1 | 0.736 0.127 0.327 | 11 | 9.488 | +1.512 | 12.30 | 1.43 |
| Sc2 | 1 | 0.022 0.822 0.681 | 11 | 9.343 | +1.657 | 10.80 | 1.37 |
| Sc3 | 1 | 0.661 0.547 0.450 | 11 | 9.400 | +1.600 | 10.89 | 1.37 |
| Sc4 | 1 | 0.913 0.178 0.570 | 11 | 9.406 | +1.594 | 10.69 | 1.37 |
| Sc5 | 1 | 0.112 0.655 0.519 | 11 | 9.319 | +1.681 | 10.23 | 1.35 |
| Sc6 | 1 | 0.245 0.140 0.446 | 11 | 9.410 | +1.590 | 10.93 | 1.38 |
| Sc7 | 1 | 0.209 0.635 0.364 | 11 | 9.418 | +1.582 | 12.55 | 1.44 |
| Sc8 | 1 | 0.541 0.797 0.590 | 11 | 9.319 | +1.681 | 10.95 | 1.38 |
| Sc9 | 1 | 0.359 0.254 0.676 | 11 | 9.290 | +1.710 | 10.95 | 1.38 |
| Sc10 | 1 | 0.492 0.780 0.749 | 11 | 9.326 | +1.674 | 11.06 | 1.38 |
| Sb1 | 1 | 0.759 0.024 0.461 | 15 | 16.591 | -1.591 | 34.10 | 2.01 |
| Sb2 | 1 | 0.242 0.138 0.313 | 15 | 16.350 | -1.350 | 43.02 | 2.17 |
| Sb3 | 1 | 0.732 0.628 0.317 | 15 | 16.343 | -1.343 | 42.48 | 2.16 |
| Sb4 | 1 | 0.815 0.402 0.681 | 15 | 16.365 | -1.365 | 36.68 | 2.06 |
| H1 | 1 | 0.799 0.531 0.535 | 1 | 1.688 | -0.688 | 7.36 | 1.21 |
| H2 | 1 | 0.536 0.553 0.947 | 1 | 1.003 | -0.003 | 12.17 | 1.43 |
| H3 | 1 | 0.368 0.757 0.084 | 1 | 0.987 | +0.013 | 12.62 | 1.44 |
| H4 | 1 | 0.355 0.701 0.055 | 1 | 1.014 | -0.014 | 12.82 | 1.45 |
| H5 | 1 | 0.902 0.604 0.009 | 1 | 0.989 | +0.011 | 13.15 | 1.46 |
| H6 | 1 | 0.820 0.818 0.760 | 1 | 1.625 | -0.625 | 12.10 | 1.42 |
| H7 | 1 | 0.797 0.680 0.165 | 1 | 0.992 | +0.008 | 11.31 | 1.39 |
| H8 | 1 | 0.844 0.144 0.228 | 1 | 1.026 | -0.026 | 8.91 | 1.29 |
| H9 | 1 | 0.051 0.420 0.835 | 1 | 0.979 | +0.021 | 9.90 | 1.33 |
| H10 | 1 | 0.555 0.147 0.593 | 1 | 1.637 | -0.637 | 8.21 | 1.25 |
| H11 | 1 | 0.340 0.693 0.205 | 1 | 1.004 | -0.004 | 10.42 | 1.35 |
| H12 | 1 | 0.238 0.642 0.196 | 1 | 1.018 | -0.018 | 10.94 | 1.38 |
| H13 | 1 | 0.596 0.921 0.671 | 1 | 1.664 | -0.664 | 6.90 | 1.18 |
| H14 | 1 | 0.258 0.574 0.727 | 1 | 1.676 | -0.676 | 9.92 | 1.33 |
| H15 | 1 | 0.817 0.720 0.133 | 1 | 1.018 | -0.018 | 13.73 | 1.49 |
| H16 | 1 | 0.711 0.132 0.228 | 1 | 1.025 | -0.025 | 9.82 | 1.33 |
| H17 | 1 | 0.036 0.411 0.869 | 1 | 1.030 | -0.030 | 12.98 | 1.46 |
| H18 | 1 | 0.451 0.594 0.526 | 1 | 1.635 | -0.635 | 7.25 | 1.20 |
| H19 | 1 | 0.200 0.997 0.727 | 1 | 1.630 | -0.630 | 8.47 | 1.26 |
| H20 | 1 | 0.214 0.959 0.529 | 1 | 1.637 | -0.637 | 6.72 | 1.17 |
| H21 | 1 | 0.028 0.494 0.439 | 1 | 1.687 | -0.687 | 7.18 | 1.20 |
| H22 | 1 | 0.466 0.124 0.754 | 1 | 1.561 | -0.561 | 10.63 | 1.36 |
| H23 | 1 | 0.209 0.032 0.623 | 1 | 1.670 | -0.670 | 7.18 | 1.20 |
| H24 | 1 | 0.187 0.308 0.526 | 1 | 1.643 | -0.643 | 7.72 | 1.23 |
| H25 | 1 | 0.435 0.491 0.945 | 1 | 0.997 | +0.003 | 12.57 | 1.44 |
| H26 | 1 | 0.953 0.686 0.986 | 1 | 1.011 | -0.011 | 13.19 | 1.47 |
| H27 | 1 | 0.272 0.607 0.619 | 1 | 1.685 | -0.685 | 8.72 | 1.28 |
| H28 | 1 | 0.306 0.775 0.440 | 1 | 1.679 | -0.679 | 7.19 | 1.20 |
| H29 | 1 | 0.392 0.420 0.425 | 1 | 1.665 | -0.665 | 6.73 | 1.17 |
| H30 | 1 | 0.898 0.836 0.592 | 1 | 1.697 | -0.697 | 7.03 | 1.19 |
| H31 | 1 | 0.163 0.109 0.952 | 1 | 1.001 | -0.001 | 12.73 | 1.45 |
| H32 | 1 | 0.695 0.003 0.899 | 1 | 1.015 | -0.015 | 13.98 | 1.49 |
| H33 | 1 | 0.193 0.221 0.129 | 1 | 1.019 | -0.019 | 14.66 | 1.52 |
| H34 | 1 | 0.288 0.885 0.843 | 1 | 1.041 | -0.041 | 9.86 | 1.33 |
| H35 | 1 | 0.187 0.873 0.824 | 1 | 0.978 | +0.022 | 8.20 | 1.25 |
| H36 | 1 | 0.236 0.194 0.160 | 1 | 0.989 | +0.011 | 11.59 | 1.40 |
| H37 | 1 | 0.566 0.432 0.807 | 1 | 0.970 | +0.030 | 7.56 | 1.22 |
| H38 | 1 | 0.679 0.236 0.076 | 1 | 0.990 | +0.010 | 14.19 | 1.50 |
| H39 | 1 | 0.768 0.156 0.056 | 1 | 1.010 | -0.010 | 14.98 | 1.53 |
| H40 | 1 | 0.559 0.518 0.833 | 1 | 1.053 | -0.053 | 8.91 | 1.29 |
| H41 | 1 | 0.729 0.981 0.866 | 1 | 0.996 | +0.004 | 10.79 | 1.37 |
| H42 | 1 | 0.230 0.062 0.979 | 1 | 0.999 | +0.001 | 13.79 | 1.49 |

For an error bar the charges were found again in r²SCAN with lighter settings: 500 eV, a 4×4×1 mesh, a grid of 72×72×270 points and no rVV10.

```
* Integrated atomic properties
# Integrable properties 1 to 4
# Id   cp   ncp   Name  Z   mult     Volume            Pop             Lap          electrons
  1    1    1      H    1   --   4.96217917E+01  1.68841974E+00  1.02192846E+00  1.68840371E+00
  2    2    2      H    1   --   8.27798922E+01  1.01108392E+00 -1.12285248E-02  1.01078676E+00
  3    3    3      H    1   --   8.50109894E+01  9.85707495E-01  2.02424907E-02  9.85343855E-01
  4    4    4      H    1   --   8.65194563E+01  1.01506230E+00  3.19248309E-03  1.01462959E+00
  5    5    5      H    1   --   8.85132317E+01  9.84750504E-01  1.18548664E-02  9.84201944E-01
  6    6    6      H    1   --   8.18288220E+01  1.62555788E+00 -2.33097928E-02  1.62588626E+00
  7    7    7      H    1   --   7.70906671E+01  9.99051778E-01 -5.29891578E-02  9.99101124E-01
  8    8    8      H    1   --   6.02901062E+01  1.02915770E+00 -3.05801314E-02  1.02946162E+00
  9    9    9      H    1   --   6.67307051E+01  9.77051559E-01  6.72299753E-02  9.77148872E-01
  10   10   10     H    1   --   5.53167096E+01  1.63609166E+00 -7.36415846E-02  1.63607103E+00
  11   11   11     H    1   --   6.94685293E+01  9.90494584E-01 -3.79514402E-02  9.90527965E-01
  12   12   12     H    1   --   7.49741390E+01  1.03118430E+00 -9.05038904E-02  1.03139226E+00
  13   13   13     H    1   --   4.65900022E+01  1.66468606E+00 -1.50520993E-01  1.66466747E+00
  14   14   14     H    1   --   6.69299793E+01  1.67610573E+00  1.28705477E-02  1.67629758E+00
  15   15   15     H    1   --   9.24305110E+01  1.01078524E+00 -1.19472278E-02  1.01055506E+00
  16   16   16     H    1   --   6.65083423E+01  1.02466876E+00  1.17308600E-01  1.02497718E+00
  17   17   17     H    1   --   8.78255172E+01  1.03191685E+00  1.47411259E-02  1.03189368E+00
  18   18   18     H    1   --   4.88941203E+01  1.63410522E+00  7.15607743E-01  1.63403160E+00
  19   19   19     H    1   --   5.69283213E+01  1.62810188E+00 -4.57601592E-02  1.62827366E+00
  20   20   20     H    1   --   4.53270901E+01  1.63716752E+00 -6.23590807E-01  1.63711959E+00
  21   21   21     H    1   --   4.83488811E+01  1.68559910E+00 -2.66190254E-01  1.68558803E+00
  22   22   22     H    1   --   7.16023078E+01  1.56085422E+00  5.34264048E-02  1.56121307E+00
  23   23   23     H    1   --   4.84766440E+01  1.67181746E+00  2.91623763E-02  1.67180718E+00
  24   24   24     H    1   --   5.19994595E+01  1.64234367E+00  7.41726898E-01  1.64231170E+00
  25   25   25     H    1   --   8.45516755E+01  9.89258738E-01  1.60291763E-03  9.88821776E-01
  26   26   26     H    1   --   8.90813067E+01  1.01560771E+00 -2.69350826E-03  1.01514027E+00
  27   27   27     H    1   --   5.87506653E+01  1.68423197E+00 -4.09158216E-01  1.68419710E+00
  28   28   28     H    1   --   4.83899272E+01  1.67857804E+00 -5.61877679E-02  1.67853387E+00
  29   29   29     H    1   --   4.52536940E+01  1.66334910E+00  6.87992960E-02  1.66333058E+00
  30   30   30     H    1   --   4.74642471E+01  1.69803286E+00 -7.47759044E-01  1.69803456E+00
  31   31   31     H    1   --   8.82831711E+01  1.03829433E+00 -1.17173884E-02  1.03799663E+00
  32   32   32     H    1   --   9.44850040E+01  1.01931012E+00  1.55659555E-02  1.01914288E+00
  33   33   33     H    1   --   9.89756283E+01  1.01884349E+00 -1.17431288E-03  1.01859738E+00
  34   34   34     H    1   --   6.86183474E+01  1.07174161E+00 -6.90298068E-03  1.07210898E+00
  35   35   35     H    1   --   5.35059672E+01  9.46868386E-01  2.10170630E-02  9.46798997E-01
  36   36   36     H    1   --   7.83729404E+01  9.89987753E-01  5.78589233E-03  9.89863617E-01
  37   37   37     H    1   --   5.14274868E+01  9.85232117E-01 -3.29747280E-02  9.85350228E-01
  38   38   38     H    1   --   9.62579549E+01  9.95406404E-01  6.95220345E-03  9.94997894E-01
  39   39   39     H    1   --   1.00581379E+02  1.00451008E+00  1.98817176E-03  1.00395555E+00
  40   40   40     H    1   --   5.98017854E+01  1.03817323E+00 -3.62014503E-02  1.03832988E+00
  41   41   41     H    1   --   7.25416535E+01  9.90952504E-01 -3.63224313E-04  9.91006043E-01
  42   42   42     H    1   --   9.02029335E+01  9.61492529E-01  2.60655336E-03  9.60862553E-01
  43   43   43     Sc   21  --   8.31958750E+01  1.92751058E+01 -6.97510736E-01  9.48974798E+00
  44   44   44     Sc   21  --   7.29934770E+01  1.91118494E+01  8.96482826E-02  9.34245420E+00
  45   45   45     Sc   21  --   7.37160077E+01  1.82761403E+01  2.35220480E-01  9.40165156E+00
  46   46   46     Sc   21  --   7.24292279E+01  1.95552140E+01  2.62438253E-01  9.40833722E+00
  47   47   47     Sc   21  --   6.90528598E+01  2.35344247E+01 -1.10039048E+00  9.31909043E+00
  48   48   48     Sc   21  --   7.39685645E+01  1.84894580E+01  4.07358080E-01  9.41238220E+00
  49   49   49     Sc   21  --   8.47549394E+01  1.93883702E+01  1.11023632E+00  9.41470253E+00
  50   50   50     Sc   21  --   7.40544921E+01  1.87239495E+01  6.26285334E-01  9.31901478E+00
  51   51   51     Sc   21  --   7.38439116E+01  1.86751549E+01 -1.26979413E-01  9.28760005E+00
  52   52   52     Sc   21  --   7.47306653E+01  1.84635784E+01  4.74241006E-02  9.32637877E+00
  53   53   53     Sb   51  --   2.30071329E+02  4.98516241E+01 -2.89715763E-01  1.65918392E+01
  54   54   54     Sb   51  --   2.89650987E+02  4.96767427E+01  2.16629199E-01  1.63501384E+01
  55   55   55     Sb   51  --   2.86204634E+02  4.99331440E+01 -1.08075260E+00  1.63440581E+01
  56   56   56     Sb   51  --   2.46976723E+02  5.14429733E+01  8.98454966E-02  1.63638493E+01
------------------------------------------------------------------------------------------------
  Sum                            4.74219568E+03  4.47029365E+02 -3.81007725E-12  2.12000004E+02
```

critic2 took 3.7 s, reading the grids included, with 16 threads (AMD EPYC).

The error bar is the size of the change in each element's mean. It covers the settings, but neither the functional nor the choice of how to divide space.

| Element | First run (e) | Lighter settings (e) | ± |
| --- | --- | --- | --- |
| Sc | +1.628 | +1.628 | 0.000 |
| Sb | -1.412 | -1.412 | 0.000 |
| H | -0.253 | -0.253 | 0.000 |

Hirshfeld's rule divides space otherwise. It shares the density at each point among the atoms in proportion to their free, neutral densities, and usually gives smaller charges. Here it was applied to the smooth valence density of the first run.

```
* Integrated atomic properties
# Integrable properties 1 to 4
# Id   cp   ncp   Name  Z   mult     Volume            Pop             Lap          electrons
  1    1    1      H    1   --   2.75325744E+01  1.13279195E+00 -4.73526631E-02  1.13103949E+00
  2    2    2      H    1   --   8.25832599E+01  9.97758952E-01 -5.49793776E-03  9.97716375E-01
  3    3    3      H    1   --   8.65043906E+01  9.98640988E-01  1.49848367E-02  9.98596829E-01
  4    4    4      H    1   --   8.62338617E+01  1.00682297E+00 -3.69710956E-03  1.00669182E+00
  5    5    5      H    1   --   8.91846618E+01  9.96577714E-01  2.62007550E-03  9.96447666E-01
  6    6    6      H    1   --   4.46715438E+01  1.17204034E+00 -1.21949442E-01  1.17074928E+00
  7    7    7      H    1   --   7.99830191E+01  1.00821930E+00  2.05934386E-03  1.00829141E+00
  8    8    8      H    1   --   6.06041701E+01  9.94047433E-01  7.76246259E-03  9.93556450E-01
  9    9    9      H    1   --   6.91645124E+01  9.94193450E-01 -1.72706200E-02  9.94337434E-01
  10   10   10     H    1   --   3.11806993E+01  1.13459684E+00 -1.06230346E-01  1.13301527E+00
  11   11   11     H    1   --   7.20027709E+01  1.01564588E+00 -1.78654962E-02  1.01567525E+00
  12   12   12     H    1   --   7.37645473E+01  1.00991506E+00 -9.07118759E-03  1.00993554E+00
  13   13   13     H    1   --   2.66601630E+01  1.13145790E+00  1.02251250E-03  1.12957109E+00
  14   14   14     H    1   --   3.58347444E+01  1.14995234E+00 -1.16937504E-01  1.14852336E+00
  15   15   15     H    1   --   8.85233265E+01  1.00550411E+00 -1.04233709E-02  1.00545579E+00
  16   16   16     H    1   --   6.40418204E+01  9.94381922E-01  4.24890538E-03  9.93890090E-01
  17   17   17     H    1   --   7.99886677E+01  1.00368386E+00 -3.30688025E-02  1.00367334E+00
  18   18   18     H    1   --   2.82769382E+01  1.14612632E+00  6.78023356E-03  1.14426601E+00
  19   19   19     H    1   --   3.29740315E+01  1.15032837E+00  1.80553312E-02  1.14854273E+00
  20   20   20     H    1   --   2.65072958E+01  1.12628394E+00  8.32200800E-04  1.12447463E+00
  21   21   21     H    1   --   2.71229506E+01  1.13503227E+00 -3.86412893E-02  1.13321387E+00
  22   22   22     H    1   --   4.16305655E+01  1.15319558E+00 -8.15366123E-02  1.15180908E+00
  23   23   23     H    1   --   2.73181318E+01  1.12515333E+00 -4.74711917E-02  1.12349311E+00
  24   24   24     H    1   --   2.91181694E+01  1.13663160E+00 -1.49002439E-02  1.13481897E+00
  25   25   25     H    1   --   8.41189741E+01  9.97427600E-01 -6.68656784E-03  9.97397827E-01
  26   26   26     H    1   --   8.77745731E+01  1.00208487E+00 -7.65776496E-03  1.00200407E+00
  27   27   27     H    1   --   3.10471076E+01  1.12007029E+00 -1.55525498E-01  1.11877189E+00
  28   28   28     H    1   --   2.72469199E+01  1.13395223E+00 -4.38213215E-02  1.13214588E+00
  29   29   29     H    1   --   2.62755006E+01  1.14861655E+00  4.02502714E-02  1.14644512E+00
  30   30   30     H    1   --   2.66082881E+01  1.13540108E+00 -2.20342333E-02  1.13352812E+00
  31   31   31     H    1   --   8.59096212E+01  1.00142300E+00 -1.26634105E-02  1.00140203E+00
  32   32   32     H    1   --   8.81283748E+01  1.00041011E+00 -2.16776061E-02  1.00037479E+00
  33   33   33     H    1   --   9.41959399E+01  1.00352115E+00 -1.39256852E-02  1.00344841E+00
  34   34   34     H    1   --   6.13794785E+01  9.71937122E-01 -3.62957209E-02  9.71702275E-01
  35   35   35     H    1   --   5.60228514E+01  9.66054288E-01  7.99800661E-03  9.65860447E-01
  36   36   36     H    1   --   8.18993754E+01  1.00693217E+00  1.67940085E-04  1.00700474E+00
  37   37   37     H    1   --   5.26319429E+01  9.76017265E-01  1.65962150E-02  9.75720851E-01
  38   38   38     H    1   --   9.70107676E+01  9.96898451E-01  5.14899994E-03  9.96830093E-01
  39   39   39     H    1   --   9.82902581E+01  1.00277515E+00 -5.86406762E-03  1.00260949E+00
  40   40   40     H    1   --   5.67805921E+01  9.79530453E-01 -3.12846409E-02  9.79287217E-01
  41   41   41     H    1   --   7.35855229E+01  9.99563706E-01 -2.09744486E-02  9.99682804E-01
  42   42   42     H    1   --   9.17763266E+01  9.95354831E-01  1.02253256E-03  9.95237049E-01
  43   43   43     Sc   21  --   1.67088234E+02  2.04044250E+01  1.07242262E+00  1.08118560E+01
  44   44   44     Sc   21  --   1.44532627E+02  2.68238553E+01  3.61553423E-01  1.07516645E+01
  45   45   45     Sc   21  --   1.32314108E+02  2.04431893E+01  5.63012398E-01  1.07804151E+01
  46   46   46     Sc   21  --   1.29916759E+02  2.06394115E+01  4.74304359E-01  1.07624987E+01
  47   47   47     Sc   21  --   1.26392841E+02  2.54739808E+01  1.71238192E-01  1.07296621E+01
  48   48   48     Sc   21  --   1.32115486E+02  2.09905805E+01  5.42730674E-01  1.07849351E+01
  49   49   49     Sc   21  --   1.58966311E+02  2.03385985E+01  8.26233607E-01  1.07644485E+01
  50   50   50     Sc   21  --   1.33221039E+02  2.02362032E+01  4.21442744E-01  1.07021014E+01
  51   51   51     Sc   21  --   1.48122858E+02  2.10551071E+01  5.63753416E-01  1.07054110E+01
  52   52   52     Sc   21  --   1.71267678E+02  2.09056547E+01  4.87361868E-01  1.06854567E+01
  53   53   53     Sb   51  --   1.60531040E+02  4.91626467E+01 -1.36596169E+00  1.50452614E+01
  54   54   54     Sb   51  --   2.14318312E+02  4.98518197E+01 -9.93360640E-01  1.51461341E+01
  55   55   55     Sb   51  --   2.11694108E+02  4.91599915E+01 -1.00804774E+00  1.51498306E+01
  56   56   56     Sb   51  --   1.79625046E+02  5.05347218E+01 -1.19590831E+00  1.50530868E+01
------------------------------------------------------------------------------------------------
  Sum                            4.74219568E+03  4.60177138E+02  1.34997791E-10  2.12000000E+02
```

critic2 took 15.5 s, reading the grids included, with 16 threads (AMD EPYC).

| Element | Valence | Mean N | Hirshfeld charge (e) | Bader charge (e) |
| --- | --- | --- | --- | --- |
| Sc | 11 | 10.748 | +0.252 | +1.628 |
| Sb | 15 | 15.099 | -0.099 | -1.412 |
| H | 1 | 1.051 | -0.051 | -0.253 |

The nominal charges are oxidation states that were assumed with the composition, and not calculated, so they need not be this structure's. Against them the mean Bader charges are Sc +1.63 for +3 (54%), Sb -1.41 for +3 (the opposite sign) and H -0.25 for -1 (25%).

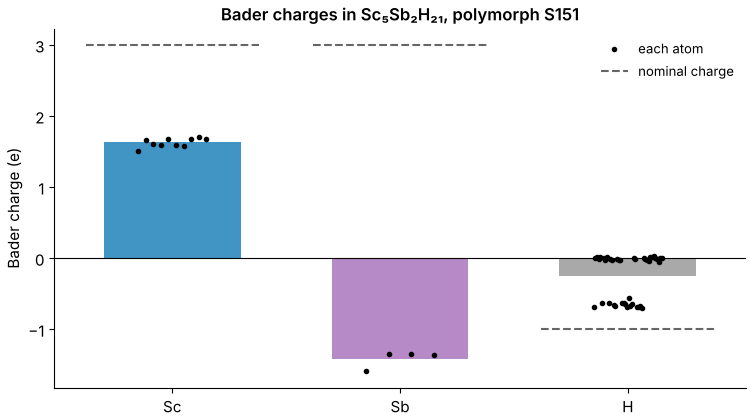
The Bader charge of each atom (dots) and each element's mean (bars), with the assumed nominal charges (dashed).

Neighbours are pairs with no third atom in the sphere that they span, and within 1.2 times either atom's nearest distance, with each distance scaled by the two covalent radii. A contact with under a fifth of the density of the densest one between the same elements is left out, as is one whose line dips twice. Along each pair's straight line the density of all electrons was interpolated, and its least value found. That lies close to the bond critical point of an unbent bond. It is low where closed shells touch, and higher where electrons are shared. Its place divides the distance into two radii.

| Pair | Distance (Å) | In the cell | Least density (e/Å³) | First radius (Å) | Second radius (Å) |
| --- | --- | --- | --- | --- | --- |
| H2–H25 | 0.744 | 1 | 1.847 | 0.37 | 0.37 |
| H3–H4 | 0.744 | 1 | 1.849 | 0.37 | 0.37 |
| H26–H5 | 0.744 | 1 | 1.846 | 0.37 | 0.37 |
| H31–H42 | 0.744 | 1 | 1.846 | 0.37 | 0.37 |
| H38–H39 | 0.744 | 1 | 1.846 | 0.37 | 0.37 |
| H11–H12 | 0.746 | 1 | 1.834 | 0.37 | 0.37 |
| H15–H7 | 0.746 | 1 | 1.835 | 0.37 | 0.37 |
| H33–H36 | 0.746 | 1 | 1.835 | 0.37 | 0.37 |
| H17–H9 | 0.747 | 1 | 1.831 | 0.38 | 0.37 |
| H32–H41 | 0.747 | 1 | 1.828 | 0.37 | 0.37 |
| H37–H40 | 0.760 | 1 | 1.774 | 0.37 | 0.39 |
| H34–H35 | 0.762 | 1 | 1.767 | 0.39 | 0.37 |
| H16–H8 | 0.770 | 1 | 1.732 | 0.39 | 0.39 |
| Sc5–H18 | 1.912 | 1 | 0.385 | 1.13 | 0.78 |
| Sc5–H24 | 1.938 | 1 | 0.365 | 1.14 | 0.79 |
| Sc2–H19 | 1.950 | 1 | 0.355 | 1.15 | 0.80 |
| Sc10–H22 | 1.953 | 1 | 0.377 | 1.15 | 0.80 |
| Sc10–H19 | 1.954 | 1 | 0.350 | 1.13 | 0.82 |
| Sc9–H22 | 1.957 | 1 | 0.373 | 1.14 | 0.82 |
| Sc10–H13 | 1.958 | 1 | 0.334 | 1.14 | 0.82 |
| Sc6–H29 | 1.959 | 1 | 0.327 | 1.16 | 0.80 |
| Sc3–H29 | 1.960 | 1 | 0.328 | 1.16 | 0.80 |
| Sc10–H6 | 1.964 | 1 | 0.371 | 1.16 | 0.81 |
| Sc3–H18 | 1.967 | 1 | 0.340 | 1.16 | 0.81 |
| Sc5–H20 | 1.976 | 1 | 0.331 | 1.15 | 0.83 |
| Sc2–H6 | 1.993 | 1 | 0.336 | 1.16 | 0.84 |
| Sc4–H24 | 1.995 | 1 | 0.324 | 1.16 | 0.84 |
| Sc4–H30 | 2.002 | 1 | 0.309 | 1.16 | 0.84 |
| Sc7–H29 | 2.008 | 1 | 0.298 | 1.16 | 0.84 |
| Sc8–H10 | 2.025 | 1 | 0.306 | 1.15 | 0.87 |
| Sc6–H24 | 2.026 | 1 | 0.294 | 1.18 | 0.85 |
| Sc5–H1 | 2.033 | 1 | 0.292 | 1.18 | 0.85 |
| Sc3–H21 | 2.037 | 1 | 0.276 | 1.18 | 0.86 |
| Sc2–H14 | 2.050 | 1 | 0.282 | 1.17 | 0.88 |
| Sc4–H20 | 2.053 | 1 | 0.275 | 1.17 | 0.88 |
| Sc6–H28 | 2.054 | 1 | 0.267 | 1.19 | 0.86 |
| Sc8–H18 | 2.056 | 1 | 0.272 | 1.17 | 0.88 |
| Sc8–H13 | 2.057 | 1 | 0.264 | 1.17 | 0.88 |
| Sc10–H14 | 2.058 | 1 | 0.281 | 1.17 | 0.88 |
| Sc6–H20 | 2.071 | 1 | 0.268 | 1.18 | 0.89 |
| Sc2–H23 | 2.073 | 1 | 0.258 | 1.18 | 0.89 |
| Sc8–H27 | 2.073 | 1 | 0.270 | 1.18 | 0.89 |
| Sc7–H28 | 2.079 | 1 | 0.252 | 1.19 | 0.89 |
| Sc7–H21 | 2.080 | 1 | 0.253 | 1.19 | 0.89 |
| Sc9–H10 | 2.088 | 1 | 0.260 | 1.19 | 0.90 |
| Sc4–H10 | 2.090 | 1 | 0.255 | 1.19 | 0.90 |
| Sc9–H19 | 2.090 | 1 | 0.251 | 1.19 | 0.90 |
| Sc8–H30 | 2.094 | 1 | 0.248 | 1.19 | 0.90 |
| Sc9–H13 | 2.096 | 1 | 0.249 | 1.19 | 0.90 |
| Sc5–H30 | 2.106 | 1 | 0.240 | 1.20 | 0.91 |
| Sc4–H1 | 2.120 | 1 | 0.234 | 1.21 | 0.91 |
| Sc3–H1 | 2.122 | 1 | 0.234 | 1.21 | 0.91 |
| Sc9–H23 | 2.127 | 1 | 0.231 | 1.21 | 0.91 |
| Sc2–H27 | 2.129 | 1 | 0.233 | 1.21 | 0.92 |
| Sc5–H28 | 2.135 | 1 | 0.230 | 1.20 | 0.94 |
| Sc6–H21 | 2.151 | 1 | 0.216 | 1.20 | 0.95 |
| Sc9–H14 | 2.160 | 1 | 0.218 | 1.21 | 0.95 |
| Sc4–H23 | 2.162 | 1 | 0.225 | 1.23 | 0.93 |
| Sc8–H23 | 2.162 | 1 | 0.213 | 1.21 | 0.95 |
| Sc2–H30 | 2.173 | 1 | 0.214 | 1.22 | 0.96 |
| Sc5–H21 | 2.178 | 1 | 0.211 | 1.22 | 0.96 |
| Sc3–H28 | 2.194 | 1 | 0.197 | 1.23 | 0.97 |
| Sc8–H1 | 2.210 | 1 | 0.193 | 1.24 | 0.97 |
| Sc1–H16 | 2.228 | 1 | 0.175 | 1.23 | 1.00 |
| Sc1–H8 | 2.231 | 1 | 0.175 | 1.23 | 1.00 |
| Sc10–H35 | 2.271 | 1 | 0.148 | 1.25 | 1.02 |
| Sc10–H37 | 2.297 | 1 | 0.142 | 1.26 | 1.03 |
| Sc9–H27 | 2.317 | 1 | 0.155 | 1.27 | 1.04 |
| Sc10–H34 | 2.318 | 1 | 0.146 | 1.25 | 1.07 |
| Sc10–H40 | 2.329 | 1 | 0.145 | 1.26 | 1.07 |
| Sc8–H20 | 2.414 | 1 | 0.131 | 1.33 | 1.09 |
| Sc5–H27 | 2.466 | 1 | 0.128 | 1.33 | 1.13 |
| Sc4–Sb4 | 2.799 | 1 | 0.282 | 1.23 | 1.57 |
| Sc1–Sb2 | 2.847 | 1 | 0.265 | 1.25 | 1.59 |
| Sc1–Sb3 | 2.857 | 1 | 0.261 | 1.26 | 1.60 |
| Sc1–Sb3 | 2.876 | 1 | 0.254 | 1.27 | 1.61 |
| Sc1–Sb2 | 2.876 | 1 | 0.254 | 1.27 | 1.61 |
| Sc2–Sb4 | 2.883 | 1 | 0.234 | 1.27 | 1.61 |
| Sc9–Sb4 | 2.901 | 1 | 0.228 | 1.28 | 1.62 |
| Sc6–Sb1 | 2.909 | 1 | 0.220 | 1.25 | 1.66 |
| Sc4–Sb1 | 2.910 | 1 | 0.222 | 1.25 | 1.66 |
| Sc10–Sb4 | 2.917 | 1 | 0.225 | 1.25 | 1.66 |
| Sc3–Sb1 | 2.920 | 1 | 0.216 | 1.26 | 1.66 |
| Sc3–Sb1 | 2.926 | 1 | 0.212 | 1.26 | 1.67 |
| Sc5–Sb1 | 2.949 | 1 | 0.207 | 1.27 | 1.68 |
| Sc6–Sb1 | 2.952 | 1 | 0.203 | 1.27 | 1.68 |
| Sc3–Sb3 | 2.953 | 1 | 0.229 | 1.30 | 1.65 |
| Sc6–Sb2 | 2.971 | 1 | 0.219 | 1.28 | 1.69 |
| Sc1–Sb1 | 2.997 | 1 | 0.183 | 1.29 | 1.71 |
| Sc7–Sb3 | 3.020 | 1 | 0.205 | 1.33 | 1.69 |
| Sc9–Sb4 | 3.029 | 1 | 0.187 | 1.30 | 1.73 |
| Sc7–Sb3 | 3.035 | 1 | 0.199 | 1.31 | 1.73 |
| Sc7–Sb2 | 3.063 | 1 | 0.191 | 1.32 | 1.75 |
| Sc7–Sb2 | 3.081 | 1 | 0.186 | 1.32 | 1.76 |
| Sc8–Sb4 | 3.216 | 1 | 0.143 | 1.35 | 1.87 |
| Sc2–Sb4 | 3.281 | 1 | 0.122 | 1.38 | 1.90 |
| Sc8–Sb1 | 3.309 | 1 | 0.120 | 1.39 | 1.92 |
| Sc1–Sc7 | 3.597 | 1 | 0.085 | 1.91 | 1.69 |
| Sc1–Sc6 | 3.624 | 1 | 0.092 | 1.70 | 1.92 |

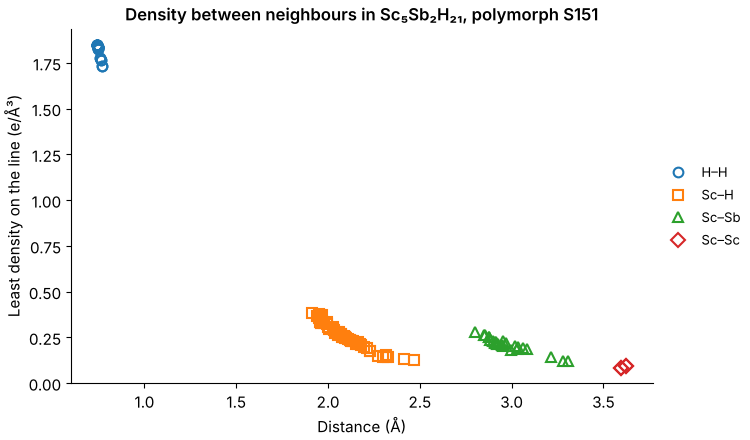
The least electron density on the straight line between each pair of neighbours, against their distance.

This is the density in e/Å³ along the densest contact of each pair of elements, against the share of the way from the first atom to the second.

| Share | H–H, 0.74 Å | Sc–H, 1.91 Å | Sc–Sb, 2.80 Å | Sc–Sc, 3.62 Å |
| --- | --- | --- | --- | --- |
| 0.15 | 2.38 | 13.8 | 7.12 | 4.5 |
| 0.20 | 2.21 | 7.85 | 4.14 | 1.65 |
| 0.25 | 2.09 | 5.87 | 1.95 | 0.545 |
| 0.30 | 1.99 | 3.84 | 0.879 | 0.214 |
| 0.35 | 1.93 | 2.29 | 0.449 | 0.122 |
| 0.40 | 1.88 | 1.33 | 0.308 | 0.0977 |
| 0.45 | 1.86 | 0.785 | 0.282 | 0.0927 |
| 0.50 | 1.85 | 0.517 | 0.31 | 0.0928 |
| 0.55 | 1.86 | 0.407 | 0.372 | 0.0942 |
| 0.60 | 1.89 | 0.386 | 0.478 | 0.1 |
| 0.65 | 1.93 | 0.419 | 0.677 | 0.125 |
| 0.70 | 2 | 0.499 | 1.16 | 0.216 |
| 0.75 | 2.1 | 0.632 | 2.72 | 0.543 |
| 0.80 | 2.23 | 0.831 | 7.91 | 1.65 |
| 0.85 | 2.4 | 1.11 | 21.3 | 4.48 |

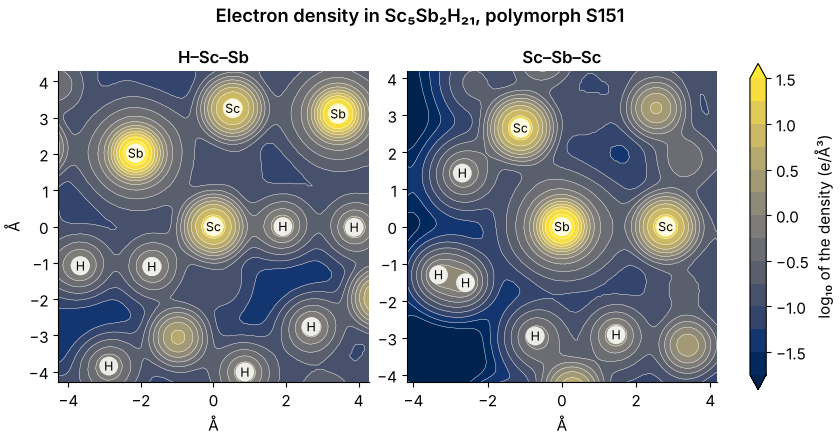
The density of all electrons in planes through H–Sc–Sb and Sc–Sb–Sc, with contours a quarter of a decade apart. Atoms within 0.35 Å of a plane are labelled.

The electron localisation function, ELF, is near 1 where electrons pair, 0.5 in a uniform gas, and near 0 between closed shells. It was found from the smooth valence orbitals on a grid of 36×36×140 points, so it is only qualitative near a nucleus, and means nothing inside the cores. These are its values along the same lines.

| Share | H–H | Sc–H | Sc–Sb | Sc–Sc |
| --- | --- | --- | --- | --- |
| 0.25 | 1.00 | 0.85 | 0.77 | 0.42 |
| 0.30 | 1.00 | 0.85 | 0.50 | 0.11 |
| 0.35 | 1.00 | 0.78 | 0.23 | 0.06 |
| 0.40 | 1.00 | 0.63 | 0.17 | 0.12 |
| 0.45 | 1.00 | 0.40 | 0.30 | 0.21 |
| 0.50 | 1.00 | 0.21 | 0.53 | 0.23 |
| 0.55 | 1.00 | 0.17 | 0.61 | 0.20 |
| 0.60 | 1.00 | 0.31 | 0.55 | 0.12 |
| 0.65 | 1.00 | 0.57 | 0.52 | 0.06 |
| 0.70 | 1.00 | 0.83 | 0.46 | 0.10 |
| 0.75 | 1.00 | 0.98 | 0.32 | 0.39 |

| Pair | Mean ELF where the density is least |
| --- | --- |
| H–H | 1.00 |
| Sc–H | 0.16 |
| Sc–Sb | 0.22 |
| Sc–Sc | 0.20 |

Its maxima above 0.6 that lie over 0.45 Å from every nucleus mark bonding pairs, lone pairs, or the closed outer shell of an anion or a cation. One this close to a heavy atom can lie inside its core. In a void with almost no density the function is unreliable. Those over 0.5 Å beyond the nearest atom's covalent radius aren't listed. This is the highest beside each site.

| Nearest site | ELF | Fractional position | Distance (Å) | Next nearest | Its distance (Å) |
| --- | --- | --- | --- | --- | --- |
| H38 | 1.00 | 0.694 0.278 0.057 | 0.48 | H39 | 0.73 |
| H39 | 1.00 | 0.694 0.222 0.050 | 0.52 | H38 | 0.59 |
| H32 | 1.00 | 0.694 0.000 0.921 | 0.50 | H41 | 1.23 |
| H25 | 1.00 | 0.528 0.444 0.950 | 0.56 | H2 | 0.63 |
| H2 | 1.00 | 0.500 0.500 0.964 | 0.52 | H25 | 0.61 |
| H3 | 1.00 | 0.444 0.778 0.071 | 0.52 | H4 | 0.86 |
| H4 | 1.00 | 0.444 0.750 0.057 | 0.64 | H3 | 0.69 |
| H5 | 1.00 | 0.917 0.556 0.993 | 0.45 | H26 | 0.81 |
| H26 | 1.00 | 0.889 0.750 0.993 | 0.48 | H5 | 0.88 |

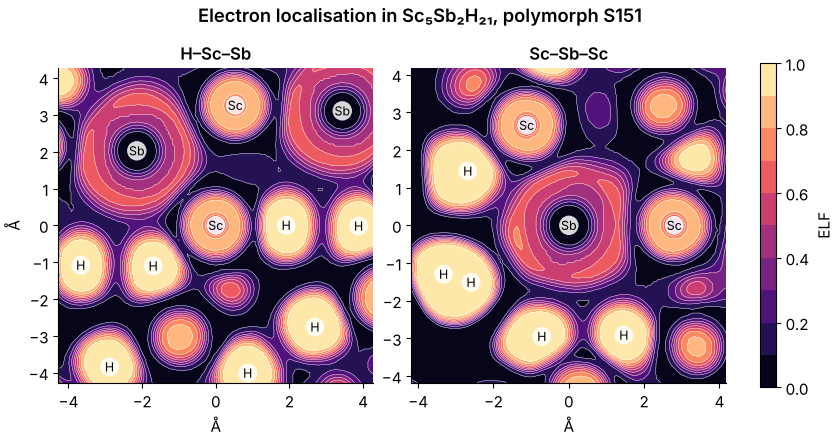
The electron localisation function of the valence electrons in planes through H–Sc–Sb and Sc–Sb–Sc. Atoms within 0.35 Å of a plane are labelled, and values inside their cores mean nothing. Any specks or ragged edges where the density is low are numerical noise.

VASP averages an electron's electrostatic energy in the smooth density over a small sphere round each nucleus. Between atoms of one element, a lower energy tends to bind the core electrons more tightly. It isn't a core level, which also feels exchange and correlation, and the true shape of the atom's own shells inside its sphere. So calculated core levels can split by more or less. These are VASP's values in eV, with the atoms in order of atomic number.

```
 average (electrostatic) potential at core
       1 -34.4130       2 -35.6537       3 -35.1478       4 -35.1669       5 -35.4830
       6 -32.7590       7 -34.9448       8 -36.0888       9 -35.4227      10 -33.7173
      11 -34.8203      12 -34.8058      13 -34.3446      14 -33.5271      15 -34.9367
      16 -36.0958      17 -35.4368      18 -34.2094      19 -33.9397      20 -34.4197
      21 -34.4651      22 -33.0471      23 -34.2591      24 -34.2028      25 -35.6517
      26 -35.4939      27 -33.7593      28 -34.4225      29 -34.5816      30 -34.5714
      31 -35.6155      32 -35.5556      33 -34.9918      34 -36.7428      35 -36.7767
      36 -34.9990      37 -36.6525      38 -35.2290      39 -35.2397      40 -36.6144
      41 -35.5746      42 -35.6019      43-106.0501      44-105.9477      45-105.9936
      46-105.9385      47-106.1359      48-105.9772      49-106.3264      50-106.3263
      51-106.3056      52-105.9906      53 -89.8718      54 -89.2430      55 -89.2136
      56 -89.4745
```

| Site | Energy at the core (eV) | Below the element's mean (eV) | Madelung potential of the Bader charges (V) | Of the nominal charges (V) |
| --- | --- | --- | --- | --- |
| Sc1 | -106.050 | -0.05 | -11.78 | +108.11 |
| Sc2 | -105.948 | -0.15 | -14.29 | +33.94 |
| Sc3 | -105.994 | -0.11 | -11.79 | +164.66 |
| Sc4 | -105.939 | -0.16 | -12.09 | +128.51 |
| Sc5 | -106.136 | +0.04 | -13.01 | +147.01 |
| Sc6 | -105.977 | -0.12 | -11.57 | +164.48 |
| Sc7 | -106.326 | +0.23 | -11.71 | +135.20 |
| Sc8 | -106.326 | +0.23 | -13.13 | +111.58 |
| Sc9 | -106.306 | +0.21 | -14.89 | +39.49 |
| Sc10 | -105.991 | -0.11 | -15.03 | -48.72 |
| Sb1 | -89.872 | +0.42 | +16.91 | +173.62 |
| Sb2 | -89.243 | -0.21 | +10.98 | +92.28 |
| Sb3 | -89.214 | -0.24 | +11.11 | +96.89 |
| Sb4 | -89.475 | +0.02 | +12.44 | +44.46 |
| H1 | -34.413 | -0.57 | +13.94 | +189.05 |
| H2 | -35.654 | +0.67 | -2.65 | -197.61 |
| H3 | -35.148 | +0.16 | -3.73 | -168.44 |
| H4 | -35.167 | +0.18 | -3.05 | -184.63 |
| H5 | -35.483 | +0.50 | -3.33 | -198.86 |
| H6 | -32.759 | -2.23 | +7.86 | -19.74 |
| H7 | -34.945 | -0.04 | -4.11 | -91.87 |
| H8 | -36.089 | +1.10 | -1.74 | -3.87 |
| H9 | -35.423 | +0.44 | -2.90 | -127.42 |
| H10 | -33.717 | -1.27 | +11.49 | +152.96 |
| H11 | -34.820 | -0.16 | -3.72 | -41.45 |
| H12 | -34.806 | -0.18 | -3.46 | -54.12 |
| H13 | -34.345 | -0.64 | +12.44 | +89.59 |
| H14 | -33.527 | -1.46 | +10.47 | +23.24 |
| H15 | -34.937 | -0.05 | -3.42 | -127.18 |
| H16 | -36.096 | +1.11 | -1.79 | -3.40 |
| H17 | -35.437 | +0.45 | -1.95 | -157.65 |
| H18 | -34.209 | -0.78 | +12.61 | +187.65 |
| H19 | -33.940 | -1.05 | +10.27 | +22.90 |
| H20 | -34.420 | -0.57 | +12.79 | +188.46 |
| H21 | -34.465 | -0.52 | +14.36 | +206.93 |
| H22 | -33.047 | -1.94 | +7.14 | -13.33 |
| H23 | -34.259 | -0.73 | +12.57 | +130.90 |
| H24 | -34.203 | -0.78 | +12.72 | +188.11 |
| H25 | -35.652 | +0.67 | -2.76 | -196.93 |
| H26 | -35.494 | +0.51 | -2.78 | -201.17 |
| H27 | -33.759 | -1.23 | +12.19 | +133.00 |
| H28 | -34.422 | -0.56 | +13.92 | +206.10 |
| H29 | -34.582 | -0.40 | +13.80 | +204.34 |
| H30 | -34.571 | -0.41 | +14.02 | +158.17 |
| H31 | -35.615 | +0.63 | -2.80 | -198.07 |
| H32 | -35.556 | +0.57 | -2.41 | -176.72 |
| H33 | -34.992 | +0.01 | -3.38 | -130.18 |
| H34 | -36.743 | +1.76 | -0.06 | -132.94 |
| H35 | -36.777 | +1.79 | -1.37 | -114.15 |
| H36 | -34.999 | +0.01 | -4.16 | -97.94 |
| H37 | -36.653 | +1.67 | -1.66 | -93.78 |
| H38 | -35.229 | +0.24 | -3.59 | -171.14 |
| H39 | -35.240 | +0.25 | -3.12 | -182.33 |
| H40 | -36.614 | +1.63 | +0.21 | -122.59 |
| H41 | -35.575 | +0.59 | -2.71 | -154.42 |
| H42 | -35.602 | +0.62 | -2.97 | -200.78 |

The Madelung potentials are Ewald sums over point charges at the other nuclei. A higher one binds electrons more tightly, but it leaves out the atom's own charge and the shapes of its neighbours, so it need not follow small shifts. Their energy, E = ½ Σ qV, is -3.67 eV per atom with the Bader charges and 50.50 with the nominal ones.

## Optical properties of Sc5Sb2H21 in polymorph S151

It is one ordered structure, in space group P1.

#### Set-up

The cell has 56 atoms, and these vectors in Å, which fix the axes x, y and z and all fractional coordinates: a₁ = (5.6860, 0.0093, -0.0001); a₂ = (1.1501, 5.5966, -0.0015); a₃ = (2.4226, 0.8255, 22.0897). The ground state is that of r²SCAN+rVV10 in VASP, at 600 eV on a 6×6×2 mesh, with 212 valence electrons.

```
       N       E                     dE             d eps       ncg     rms          rms(c)
DAV:   1    -0.400719876800E+03   -0.40072E+03   -0.76772E+00 24888   0.435E+01    0.336E+00
DAV:   2    -0.400338427156E+03    0.38145E+00   -0.50900E+00 24856   0.578E+01    0.245E+00
DAV:   3    -0.400139519191E+03    0.19891E+00   -0.34132E+00 25128   0.202E+01    0.105E+00
DAV:   4    -0.400110924862E+03    0.28594E-01   -0.55412E-01 25168   0.787E+00    0.573E-01
DAV:   5    -0.400117320161E+03   -0.63953E-02   -0.10102E-01 25280   0.288E+00    0.376E-01
DAV:   6    -0.400116488033E+03    0.83213E-03   -0.23861E-02 25280   0.222E+00    0.168E-01
DAV:   7    -0.400115702735E+03    0.78530E-03   -0.84650E-03 25248   0.607E-01    0.737E-02
DAV:   8    -0.400115454325E+03    0.24841E-03   -0.32050E-03 23424   0.446E-01    0.510E-02
DAV:   9    -0.400115193018E+03    0.26131E-03   -0.90824E-04 20816   0.239E-01    0.223E-02
DAV:  10    -0.400115058597E+03    0.13442E-03   -0.50905E-04 17808   0.154E-01    0.144E-02
DAV:  11    -0.400115066126E+03   -0.75285E-05   -0.34883E-04 17264   0.107E-01    0.115E-02
DAV:  12    -0.400115058047E+03    0.80786E-05   -0.89620E-05 14224   0.904E-02
   1 F= -.40011506E+03 E0= -.40009894E+03  d E =-.322345E-01
```

Its density was then held while many empty bands were found on other meshes. ε₂ is the sum of the squared dipoles of all the vertical transitions at each energy, broadened by Gaussians of 0.2 eV, and ε₁ follows from it by the Kramers–Kronig relation. This treats electrons and holes as independent, so it has no excitons, no local fields and no transitions that need a phonon. These are the optical run's main settings.

```
ENCUT = 600
NBANDS = 309
ISMEAR = 0
SIGMA = 0.2
METAGGA = R2SCAN
LUSE_VDW = True
BPARAM = 11.95
CPARAM = 0.0093
ICHARG = 11
LOPTICS = True
OMEGAMAX = 120
NEDOS = 12001
CSHIFT = 0.01
```

#### Convergence

Bands cross the Fermi level, so there is no gap, and the free electrons screen light with a plasma energy ωp, which their velocities at the Fermi level set. The run has no spin. Magnetic order or a larger cell, which it doesn't allow, could open a gap. A run is complete up to its top band's lowest level, measured from the Fermi level, and VASP rounds the number of bands up to suit its processors.

On the 6×5×2 mesh VASP gives this tensor of ωp², in eV²:

```
 plasma frequency squared (from intraband transitions)
       1.097      -0.538       0.000
      -0.538       0.895      -0.000
       0.000      -0.000       0.000
```

On the 6×6×2 mesh VASP gives this tensor of ωp², in eV²:

```
 plasma frequency squared (from intraband transitions)
       0.999      -0.566       0.000
      -0.566       1.164      -0.000
       0.000      -0.000       0.000
```

On the 7×7×2 mesh VASP gives this tensor of ωp², in eV²:

```
 plasma frequency squared (from intraband transitions)
       1.594      -0.728       0.000
      -0.728       1.130      -0.000
       0.000      -0.000       0.000
```

| Mesh | Distinct points | Bands | Complete to (eV) | ωp² along x (eV²) | Along y | Along z |
| --- | --- | --- | --- | --- | --- | --- |
| 6×5×2 | 32 | 320 | 21.11 | 1.10 | 0.90 | 0.00 |
| 6×6×2 | 40 | 320 | 21 | 1.00 | 1.16 | 0.00 |
| 7×7×2 | 50 | 320 | 21.08 | 1.59 | 1.13 | 0.00 |

A metal's sums are rough, so the meshes are averaged. The free electrons add −ωp² / (ω (ω + iγ)) to the tensor, with an assumed damping γ of 0.1 eV. VASP's mean ωp² is 0.764 eV², whose root is 0.87 eV.

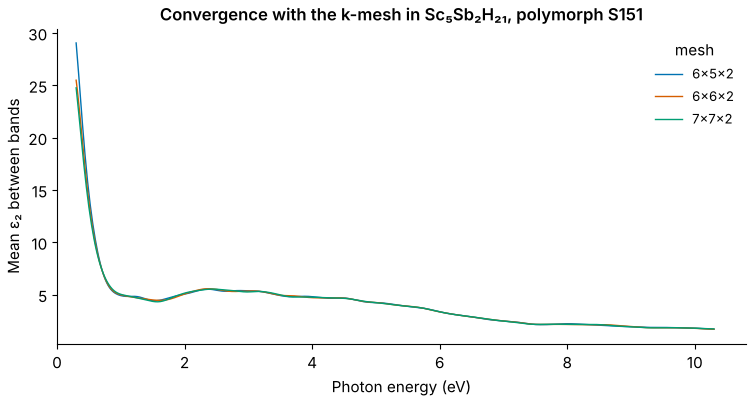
The mean ε₂ of transitions between bands on each k-mesh, as calculated, with no shift and no further smoothing.

#### The spectrum

 These are rows of VASP's imaginary part, every 0.1 eV and then every 0.5, on the 7×7×2 mesh, which has only the transitions between bands.

```
  frequency dependent IMAGINARY DIELECTRIC FUNCTION (independent particle, no local field effects) density-density
     E(ev)      X         Y         Z
    0.100000   24.291851   32.360263    1.880895
    0.200000   37.069113   41.423481    3.841284
    0.300000   36.337187   32.302775    5.643478
    0.400000   28.525728   20.488528    6.897152
    0.500000   20.091152   12.523698    7.403401
    0.600000   13.614547    8.307486    7.192944
    0.700000    9.302006    6.486895    6.499379
    0.800000    6.645674    5.837326    5.742757
    0.900000    5.174952    5.608017    5.246279
    1.000000    4.599859    5.503433    4.967058
    1.100000    4.547412    5.396789    4.702402
    1.200000    4.598241    5.247994    4.425407
    1.300000    4.543371    5.081049    4.226971
    1.400000    4.400342    4.884902    4.139277
    1.500000    4.239964    4.663686    4.137531
    1.600000    4.178777    4.597578    4.169452
    1.700000    4.373990    4.812725    4.182281
    1.800000    4.781565    5.154498    4.167935
    1.900000    5.176926    5.463558    4.178376
    2.000000    5.441745    5.722274    4.249559
    2.100000    5.642970    5.859826    4.338527
    2.200000    5.856355    5.844646    4.427136
    2.300000    6.012274    5.811504    4.558260
    2.400000    6.054294    5.821780    4.684073
    2.500000    6.072067    5.772185    4.693062
    2.600000    6.132026    5.649001    4.599858
    2.700000    6.165915    5.592401    4.473488
    2.800000    6.086357    5.629126    4.337316
    2.900000    5.931915    5.656002    4.242106
    3.000000    5.842349    5.694701    4.215463
    3.100000    5.868077    5.809487    4.180089
    3.200000    5.909063    5.907428    4.063591
    3.300000    5.884979    5.879438    3.917935
    3.400000    5.763760    5.740133    3.833167
    3.500000    5.522630    5.563480    3.816048
    3.600000    5.261364    5.413009    3.838146
    3.700000    5.134363    5.300847    3.891145
    3.800000    5.156789    5.186697    3.959349
    3.900000    5.210812    5.062220    4.019952
    4.000000    5.195685    4.989865    4.057246
    4.100000    5.130645    4.989614    4.071319
    4.200000    5.072243    4.985758    4.076333
    4.300000    5.013775    4.949104    4.091779
    4.400000    4.930825    4.939076    4.127330
    4.500000    4.825422    4.948666    4.149321
    4.600000    4.704217    4.895750    4.127407
    4.700000    4.564711    4.755819    4.105246
    4.800000    4.396166    4.576979    4.145222
    4.900000    4.199076    4.418910    4.255554
    5.000000    4.011695    4.291379    4.385427
    5.100000    3.884908    4.165790    4.448747
    5.200000    3.822001    4.050262    4.395926
    5.300000    3.772749    3.960447    4.289608
    5.400000    3.702973    3.873501    4.238552
    5.500000    3.624098    3.774304    4.251946
    5.600000    3.544395    3.678860    4.252906
    5.700000    3.450106    3.596017    4.185539
    5.800000    3.340547    3.502762    4.036594
    5.900000    3.247068    3.377835    3.830063
    6.000000    3.183992    3.238779    3.626696
    6.100000    3.119416    3.109900    3.468025
    6.200000    3.042135    2.988856    3.343466
    6.300000    2.986202    2.879678    3.223979
    6.400000    2.961784    2.800632    3.092277
    6.500000    2.932934    2.745009    2.950746
    6.600000    2.872895    2.684132    2.813721
    6.700000    2.793350    2.602074    2.695209
    6.800000    2.710287    2.511945    2.608186
    6.900000    2.612247    2.442932    2.558682
    7.000000    2.485416    2.404998    2.535402
    7.100000    2.347999    2.368982    2.519652
    7.200000    2.230737    2.296363    2.491339
    7.300000    2.150584    2.182637    2.432742
    7.400000    2.123878    2.067378    2.355973
    7.500000    2.156256    1.999002    2.295687
    7.600000    2.210320    1.986513    2.260810
    7.700000    2.238901    2.008364    2.236740
    7.800000    2.230869    2.042743    2.224637
    7.900000    2.193756    2.065894    2.238152
    8.000000    2.141007    2.063551    2.272317
    8.100000    2.102052    2.046014    2.300133
    8.200000    2.097966    2.035373    2.299175
    8.300000    2.115758    2.044324    2.274284
    8.400000    2.123980    2.059691    2.251073
    8.500000    2.098514    2.045748    2.245504
    8.600000    2.037754    1.981486    2.252835
    8.700000    1.966688    1.889287    2.260104
    8.800000    1.913118    1.807716    2.255296
    8.900000    1.876776    1.750190    2.234052
    9.000000    1.842078    1.712138    2.195921
    9.100000    1.804739    1.689981    2.141934
    9.200000    1.769994    1.677177    2.088609
    9.300000    1.748351    1.668304    2.062747
    9.400000    1.748907    1.666185    2.070021
    9.500000    1.763533    1.671661    2.086888
    9.600000    1.775402    1.672888    2.088681
    9.700000    1.779588    1.658252    2.072619
    9.800000    1.777071    1.632996    2.055630
    9.900000    1.763232    1.608595    2.049247
   10.000000    1.737557    1.587802    2.038069
   10.100000    1.708137    1.569575    2.005104
   10.200000    1.684159    1.556360    1.962477
   10.300000    1.670427    1.548067    1.931588
   10.500000    1.664435    1.551009    1.977332
   11.000000    2.000195    1.933573    2.351310
   11.500000    2.021235    1.934612    2.284265
   12.000000    1.707660    1.621154    1.965061
   12.500000    1.419550    1.396558    1.545646
   13.000000    1.209980    1.189616    1.296350
   13.500000    0.985151    0.943771    1.086411
   14.000000    0.860172    0.813453    0.985866
   14.500000    0.743447    0.755252    0.784553
   15.000000    0.680155    0.656714    0.645747
   15.500000    0.625942    0.596918    0.559979
   16.000000    0.538727    0.575885    0.513835
   16.500000    0.454150    0.487451    0.452145
   17.000000    0.398515    0.407850    0.395675
   17.500000    0.365589    0.366811    0.352626
   18.000000    0.329049    0.341537    0.317376
   18.500000    0.299654    0.308715    0.279468
   19.000000    0.267544    0.290127    0.253326
   19.500000    0.245607    0.257127    0.233412
   20.000000    0.220291    0.236095    0.214870
   20.500000    0.202718    0.215052    0.190414
   21.000000    0.181113    0.202797    0.175609
```

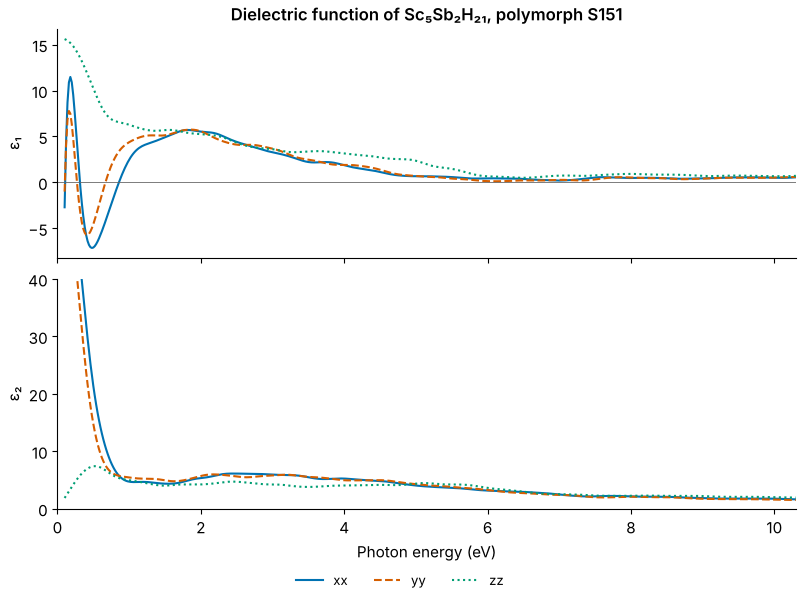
The real (top) and imaginary (bottom) diagonal parts of the dielectric tensor from independent transitions in r²SCAN+rVV10, with the free electrons' term. It is drawn from 0.1 eV, with the scales cut.

The table gives the tensor that results, in the axes above, each value as a mean over 0.02 eV. The complex index is n + ik = √ε, the absorption coefficient is α = 4πk/λ, and the reflectance face on is |(√ε − 1)/(√ε + 1)|². In the table n, k and α are those of the mean of the tensor's diagonal, and R is the mean over its three principal polarisations.

| Energy (eV) | ε₁ xx | ε₁ yy | ε₁ zz | ε₂ xx | ε₂ yy | ε₂ zz | n | k | α (1/µm) | R (%) |
| --- | --- | --- | --- | --- | --- | --- | --- | --- | --- | --- |
| 0.2 | 10.90 | 6.35 | 15.02 | 55.22 | 49.94 | 3.81 | 4.931 | 3.683 | 7.47 | 56.1 |
| 0.3 | 1.35 | -2.14 | 13.82 | 44.67 | 36.69 | 5.57 | 4.101 | 3.532 | 10.74 | 54.9 |
| 0.4 | -5.72 | -5.69 | 12.14 | 32.11 | 23.86 | 6.82 | 3.254 | 3.216 | 13.04 | 53.4 |
| 0.5 | -7.09 | -4.56 | 10.24 | 21.42 | 14.80 | 7.39 | 2.653 | 2.740 | 13.88 | 50.4 |
| 0.6 | -5.71 | -1.88 | 8.45 | 14.18 | 9.57 | 7.19 | 2.303 | 2.239 | 13.62 | 45.2 |
| 0.7 | -3.54 | 0.75 | 7.23 | 9.57 | 6.99 | 6.43 | 2.154 | 1.779 | 12.62 | 38.2 |
| 0.8 | -1.25 | 2.65 | 6.69 | 6.75 | 5.97 | 5.65 | 2.167 | 1.413 | 11.46 | 31.9 |
| 0.9 | 0.85 | 3.77 | 6.48 | 5.27 | 5.63 | 5.19 | 2.260 | 1.186 | 10.82 | 27.0 |
| 1.0 | 2.47 | 4.38 | 6.27 | 4.71 | 5.44 | 4.97 | 2.350 | 1.073 | 10.87 | 24.7 |
| 1.1 | 3.50 | 4.76 | 6.01 | 4.65 | 5.29 | 4.78 | 2.407 | 1.019 | 11.36 | 24.1 |
| 1.2 | 4.02 | 5.03 | 5.79 | 4.68 | 5.24 | 4.55 | 2.434 | 0.990 | 12.04 | 23.9 |
| 1.3 | 4.32 | 5.12 | 5.65 | 4.60 | 5.23 | 4.31 | 2.441 | 0.965 | 12.71 | 23.6 |
| 1.4 | 4.60 | 5.10 | 5.62 | 4.45 | 5.14 | 4.09 | 2.445 | 0.933 | 13.24 | 23.3 |
| 1.5 | 4.91 | 5.13 | 5.69 | 4.36 | 4.94 | 4.02 | 2.462 | 0.902 | 13.72 | 23.1 |
| 1.6 | 5.24 | 5.32 | 5.70 | 4.37 | 4.79 | 4.11 | 2.492 | 0.887 | 14.39 | 23.2 |
| 1.7 | 5.55 | 5.57 | 5.58 | 4.53 | 4.84 | 4.21 | 2.523 | 0.897 | 15.45 | 23.6 |
| 1.8 | 5.70 | 5.72 | 5.42 | 4.85 | 5.05 | 4.22 | 2.544 | 0.925 | 16.88 | 24.1 |
| 1.9 | 5.65 | 5.73 | 5.31 | 5.15 | 5.36 | 4.21 | 2.548 | 0.963 | 18.54 | 24.6 |
| 2.0 | 5.53 | 5.56 | 5.25 | 5.34 | 5.70 | 4.23 | 2.540 | 1.002 | 20.30 | 24.9 |
| 2.1 | 5.46 | 5.21 | 5.19 | 5.50 | 5.93 | 4.30 | 2.524 | 1.039 | 22.12 | 25.2 |
| 2.2 | 5.34 | 4.82 | 5.10 | 5.77 | 5.97 | 4.43 | 2.500 | 1.078 | 24.05 | 25.5 |
| 2.3 | 5.06 | 4.50 | 4.92 | 6.02 | 5.89 | 4.59 | 2.465 | 1.116 | 26.01 | 25.6 |
| 2.4 | 4.71 | 4.26 | 4.64 | 6.12 | 5.77 | 4.71 | 2.418 | 1.144 | 27.82 | 25.5 |
| 2.5 | 4.41 | 4.11 | 4.32 | 6.12 | 5.61 | 4.70 | 2.370 | 1.156 | 29.29 | 25.3 |
| 2.6 | 4.16 | 4.08 | 4.06 | 6.10 | 5.49 | 4.60 | 2.332 | 1.157 | 30.49 | 25.0 |
| 2.7 | 3.93 | 4.09 | 3.88 | 6.09 | 5.51 | 4.47 | 2.306 | 1.161 | 31.77 | 24.8 |
| 2.8 | 3.70 | 4.02 | 3.76 | 6.07 | 5.63 | 4.34 | 2.280 | 1.172 | 33.25 | 24.8 |
| 2.9 | 3.47 | 3.85 | 3.69 | 6.01 | 5.72 | 4.25 | 2.252 | 1.183 | 34.77 | 24.7 |
| 3.0 | 3.28 | 3.67 | 3.62 | 5.94 | 5.80 | 4.22 | 2.225 | 1.195 | 36.34 | 24.7 |
| 3.1 | 3.11 | 3.45 | 3.48 | 5.90 | 5.89 | 4.19 | 2.195 | 1.213 | 38.11 | 24.8 |
| 3.2 | 2.91 | 3.14 | 3.34 | 5.88 | 5.92 | 4.08 | 2.154 | 1.229 | 39.85 | 24.7 |
| 3.3 | 2.67 | 2.82 | 3.29 | 5.83 | 5.83 | 3.93 | 2.108 | 1.232 | 41.21 | 24.5 |
| 3.4 | 2.41 | 2.61 | 3.32 | 5.70 | 5.67 | 3.82 | 2.068 | 1.224 | 42.19 | 24.2 |
| 3.5 | 2.22 | 2.48 | 3.37 | 5.48 | 5.54 | 3.79 | 2.038 | 1.211 | 42.97 | 23.9 |
| 3.6 | 2.17 | 2.34 | 3.40 | 5.26 | 5.47 | 3.82 | 2.021 | 1.201 | 43.83 | 23.7 |
| 3.7 | 2.21 | 2.16 | 3.40 | 5.17 | 5.39 | 3.90 | 2.007 | 1.201 | 45.02 | 23.7 |
| 3.8 | 2.20 | 1.99 | 3.33 | 5.20 | 5.24 | 3.98 | 1.991 | 1.207 | 46.49 | 23.7 |
| 3.9 | 2.07 | 1.91 | 3.23 | 5.26 | 5.07 | 4.03 | 1.970 | 1.214 | 48.01 | 23.7 |
| 4.0 | 1.87 | 1.90 | 3.14 | 5.25 | 4.96 | 4.04 | 1.947 | 1.220 | 49.46 | 23.7 |
| 4.1 | 1.68 | 1.89 | 3.06 | 5.17 | 4.93 | 4.05 | 1.926 | 1.225 | 50.90 | 23.7 |
| 4.2 | 1.54 | 1.82 | 2.99 | 5.06 | 4.95 | 4.07 | 1.906 | 1.231 | 52.40 | 23.7 |
| 4.3 | 1.42 | 1.72 | 2.92 | 4.98 | 4.96 | 4.09 | 1.886 | 1.240 | 54.03 | 23.8 |
| 4.4 | 1.29 | 1.58 | 2.84 | 4.91 | 4.98 | 4.13 | 1.864 | 1.254 | 55.91 | 24.0 |
| 4.5 | 1.14 | 1.38 | 2.72 | 4.84 | 4.98 | 4.16 | 1.833 | 1.271 | 57.95 | 24.3 |
| 4.6 | 0.96 | 1.15 | 2.61 | 4.71 | 4.90 | 4.14 | 1.792 | 1.280 | 59.66 | 24.4 |
| 4.7 | 0.82 | 0.95 | 2.55 | 4.54 | 4.75 | 4.11 | 1.751 | 1.275 | 60.73 | 24.3 |
| 4.8 | 0.73 | 0.83 | 2.54 | 4.36 | 4.56 | 4.13 | 1.722 | 1.264 | 61.48 | 24.1 |
| 4.9 | 0.69 | 0.76 | 2.50 | 4.19 | 4.41 | 4.24 | 1.701 | 1.257 | 62.43 | 24.0 |
| 5.0 | 0.67 | 0.70 | 2.36 | 4.04 | 4.28 | 4.38 | 1.681 | 1.259 | 63.79 | 23.9 |
| 5.1 | 0.67 | 0.64 | 2.12 | 3.92 | 4.15 | 4.47 | 1.655 | 1.263 | 65.29 | 23.9 |
| 5.2 | 0.66 | 0.61 | 1.85 | 3.84 | 4.04 | 4.43 | 1.624 | 1.263 | 66.55 | 23.8 |
| 5.3 | 0.64 | 0.57 | 1.68 | 3.76 | 3.97 | 4.31 | 1.596 | 1.258 | 67.57 | 23.6 |
| 5.4 | 0.62 | 0.49 | 1.59 | 3.69 | 3.90 | 4.24 | 1.573 | 1.254 | 68.64 | 23.5 |
| 5.5 | 0.58 | 0.42 | 1.48 | 3.64 | 3.79 | 4.23 | 1.549 | 1.254 | 69.91 | 23.5 |
| 5.6 | 0.52 | 0.37 | 1.31 | 3.57 | 3.68 | 4.22 | 1.521 | 1.257 | 71.33 | 23.6 |
| 5.7 | 0.45 | 0.33 | 1.10 | 3.47 | 3.60 | 4.16 | 1.487 | 1.258 | 72.70 | 23.6 |
| 5.8 | 0.42 | 0.26 | 0.89 | 3.34 | 3.51 | 4.03 | 1.447 | 1.254 | 73.70 | 23.6 |
| 5.9 | 0.43 | 0.18 | 0.73 | 3.23 | 3.39 | 3.83 | 1.408 | 1.238 | 74.05 | 23.3 |
| 6.0 | 0.45 | 0.14 | 0.66 | 3.16 | 3.25 | 3.63 | 1.376 | 1.216 | 73.97 | 22.8 |
| 6.1 | 0.44 | 0.12 | 0.63 | 3.11 | 3.11 | 3.47 | 1.352 | 1.195 | 73.85 | 22.4 |
| 6.2 | 0.44 | 0.13 | 0.61 | 3.05 | 2.98 | 3.35 | 1.331 | 1.175 | 73.81 | 22.0 |
| 6.3 | 0.44 | 0.16 | 0.56 | 3.00 | 2.86 | 3.24 | 1.312 | 1.156 | 73.81 | 21.5 |
| 6.4 | 0.42 | 0.20 | 0.52 | 2.97 | 2.78 | 3.10 | 1.295 | 1.140 | 73.94 | 21.2 |
| 6.5 | 0.37 | 0.22 | 0.50 | 2.93 | 2.73 | 2.95 | 1.276 | 1.125 | 74.10 | 20.9 |
| 6.6 | 0.32 | 0.21 | 0.52 | 2.86 | 2.67 | 2.81 | 1.255 | 1.107 | 74.04 | 20.5 |
| 6.7 | 0.28 | 0.21 | 0.57 | 2.78 | 2.59 | 2.68 | 1.238 | 1.085 | 73.70 | 20.0 |
| 6.8 | 0.25 | 0.22 | 0.64 | 2.70 | 2.51 | 2.60 | 1.225 | 1.063 | 73.29 | 19.5 |
| 6.9 | 0.21 | 0.25 | 0.70 | 2.61 | 2.44 | 2.56 | 1.215 | 1.043 | 72.96 | 19.1 |
| 7.0 | 0.20 | 0.27 | 0.74 | 2.48 | 2.41 | 2.53 | 1.206 | 1.026 | 72.76 | 18.7 |
| 7.1 | 0.23 | 0.27 | 0.75 | 2.36 | 2.38 | 2.52 | 1.197 | 1.010 | 72.69 | 18.3 |
| 7.2 | 0.28 | 0.23 | 0.73 | 2.26 | 2.32 | 2.49 | 1.185 | 0.995 | 72.57 | 18.0 |
| 7.3 | 0.36 | 0.21 | 0.71 | 2.17 | 2.22 | 2.43 | 1.171 | 0.972 | 71.92 | 17.4 |
| 7.4 | 0.46 | 0.24 | 0.72 | 2.13 | 2.10 | 2.35 | 1.166 | 0.942 | 70.61 | 16.6 |
| 7.5 | 0.54 | 0.33 | 0.76 | 2.15 | 2.00 | 2.29 | 1.175 | 0.915 | 69.53 | 15.7 |
| 7.6 | 0.57 | 0.43 | 0.81 | 2.20 | 1.97 | 2.26 | 1.189 | 0.900 | 69.36 | 15.2 |
| 7.7 | 0.55 | 0.51 | 0.85 | 2.23 | 1.98 | 2.24 | 1.200 | 0.896 | 69.91 | 15.0 |
| 7.8 | 0.52 | 0.56 | 0.89 | 2.22 | 2.02 | 2.24 | 1.207 | 0.896 | 70.80 | 15.0 |
| 7.9 | 0.49 | 0.56 | 0.92 | 2.19 | 2.07 | 2.25 | 1.209 | 0.898 | 71.90 | 15.1 |
| 8.0 | 0.48 | 0.53 | 0.93 | 2.15 | 2.09 | 2.27 | 1.206 | 0.900 | 72.99 | 15.2 |
| 8.1 | 0.49 | 0.49 | 0.91 | 2.11 | 2.08 | 2.29 | 1.200 | 0.901 | 73.93 | 15.2 |
| 8.2 | 0.50 | 0.47 | 0.88 | 2.10 | 2.04 | 2.29 | 1.194 | 0.899 | 74.73 | 15.2 |
| 8.3 | 0.50 | 0.47 | 0.85 | 2.10 | 2.02 | 2.27 | 1.188 | 0.897 | 75.43 | 15.1 |
| 8.4 | 0.48 | 0.47 | 0.85 | 2.09 | 2.01 | 2.25 | 1.183 | 0.895 | 76.22 | 15.1 |
| 8.5 | 0.45 | 0.43 | 0.85 | 2.07 | 2.01 | 2.24 | 1.176 | 0.896 | 77.23 | 15.2 |
| 8.6 | 0.42 | 0.38 | 0.84 | 2.04 | 1.97 | 2.24 | 1.163 | 0.896 | 78.13 | 15.3 |
| 8.7 | 0.40 | 0.35 | 0.83 | 1.98 | 1.90 | 2.25 | 1.148 | 0.890 | 78.49 | 15.3 |
| 8.8 | 0.41 | 0.36 | 0.79 | 1.92 | 1.83 | 2.25 | 1.137 | 0.880 | 78.47 | 15.0 |
| 8.9 | 0.42 | 0.38 | 0.75 | 1.88 | 1.77 | 2.24 | 1.130 | 0.870 | 78.47 | 14.8 |
| 9.0 | 0.43 | 0.41 | 0.71 | 1.85 | 1.73 | 2.20 | 1.122 | 0.860 | 78.42 | 14.5 |
| 9.1 | 0.45 | 0.44 | 0.69 | 1.81 | 1.70 | 2.15 | 1.116 | 0.846 | 78.07 | 14.1 |
| 9.2 | 0.48 | 0.48 | 0.70 | 1.78 | 1.69 | 2.10 | 1.115 | 0.832 | 77.59 | 13.7 |
| 9.3 | 0.51 | 0.50 | 0.72 | 1.77 | 1.68 | 2.07 | 1.120 | 0.822 | 77.45 | 13.4 |
| 9.4 | 0.54 | 0.52 | 0.74 | 1.77 | 1.68 | 2.07 | 1.126 | 0.818 | 77.95 | 13.3 |
| 9.5 | 0.54 | 0.52 | 0.74 | 1.78 | 1.68 | 2.08 | 1.128 | 0.819 | 78.87 | 13.3 |
| 9.6 | 0.54 | 0.51 | 0.73 | 1.77 | 1.68 | 2.09 | 1.125 | 0.820 | 79.80 | 13.3 |
| 9.7 | 0.55 | 0.50 | 0.70 | 1.77 | 1.66 | 2.08 | 1.121 | 0.819 | 80.55 | 13.3 |
| 9.8 | 0.54 | 0.50 | 0.69 | 1.78 | 1.63 | 2.06 | 1.116 | 0.817 | 81.14 | 13.3 |
| 9.9 | 0.52 | 0.51 | 0.68 | 1.78 | 1.61 | 2.04 | 1.110 | 0.814 | 81.63 | 13.2 |
| 10.0 | 0.50 | 0.52 | 0.67 | 1.75 | 1.58 | 2.02 | 1.104 | 0.808 | 81.92 | 13.1 |
| 10.1 | 0.49 | 0.55 | 0.67 | 1.71 | 1.56 | 1.99 | 1.098 | 0.799 | 81.75 | 12.9 |
| 10.2 | 0.51 | 0.57 | 0.68 | 1.66 | 1.54 | 1.96 | 1.097 | 0.785 | 81.13 | 12.5 |
| 10.5 | 0.64 | 0.71 | 0.84 | 1.65 | 1.52 | 1.99 | 1.139 | 0.754 | 80.24 | 11.4 |
| 11.0 | 0.70 | 0.76 | 0.52 | 2.00 | 1.94 | 2.35 | 1.196 | 0.878 | 97.89 | 14.5 |
| 11.5 | 0.10 | 0.18 | 0.11 | 2.03 | 1.95 | 2.29 | 1.054 | 0.991 | 115.53 | 18.9 |
| 12.0 | -0.11 | -0.01 | -0.18 | 1.71 | 1.64 | 1.96 | 0.914 | 0.968 | 117.76 | 20.5 |
| 12.5 | -0.15 | -0.06 | -0.33 | 1.41 | 1.39 | 1.54 | 0.799 | 0.906 | 114.75 | 21.2 |
| 13.0 | -0.15 | -0.12 | -0.25 | 1.20 | 1.18 | 1.30 | 0.731 | 0.840 | 110.70 | 21.0 |
| 13.5 | -0.10 | -0.04 | -0.17 | 0.98 | 0.94 | 1.09 | 0.673 | 0.746 | 102.11 | 19.7 |
| 14.0 | -0.03 | 0.06 | -0.16 | 0.86 | 0.82 | 0.99 | 0.651 | 0.681 | 96.60 | 18.3 |
| 14.5 | 0.03 | 0.08 | -0.12 | 0.75 | 0.76 | 0.79 | 0.618 | 0.620 | 91.15 | 17.7 |
| 15.0 | 0.11 | 0.14 | -0.03 | 0.68 | 0.65 | 0.64 | 0.609 | 0.541 | 82.28 | 15.6 |
| 15.5 | 0.14 | 0.22 | 0.08 | 0.63 | 0.59 | 0.56 | 0.617 | 0.482 | 75.78 | 13.5 |
| 16.0 | 0.16 | 0.23 | 0.14 | 0.53 | 0.58 | 0.51 | 0.610 | 0.443 | 71.78 | 12.6 |
| 16.5 | 0.21 | 0.25 | 0.19 | 0.45 | 0.49 | 0.45 | 0.604 | 0.385 | 64.31 | 11.3 |
| 17.0 | 0.28 | 0.29 | 0.25 | 0.40 | 0.41 | 0.40 | 0.616 | 0.325 | 56.03 | 9.3 |
| 17.5 | 0.33 | 0.35 | 0.30 | 0.37 | 0.37 | 0.35 | 0.638 | 0.284 | 50.43 | 7.7 |
| 18.0 | 0.38 | 0.40 | 0.35 | 0.33 | 0.34 | 0.32 | 0.661 | 0.250 | 45.61 | 6.3 |
| 18.5 | 0.41 | 0.44 | 0.39 | 0.30 | 0.31 | 0.28 | 0.678 | 0.218 | 40.89 | 5.3 |
| 19.0 | 0.44 | 0.47 | 0.44 | 0.27 | 0.29 | 0.25 | 0.697 | 0.195 | 37.47 | 4.4 |
| 19.5 | 0.48 | 0.50 | 0.47 | 0.24 | 0.26 | 0.23 | 0.717 | 0.171 | 33.82 | 3.7 |
| 20.0 | 0.51 | 0.53 | 0.50 | 0.22 | 0.23 | 0.21 | 0.735 | 0.151 | 30.70 | 3.1 |
| 20.5 | 0.55 | 0.56 | 0.54 | 0.20 | 0.22 | 0.19 | 0.753 | 0.135 | 27.97 | 2.6 |
| 21.0 | 0.58 | 0.59 | 0.57 | 0.18 | 0.20 | 0.18 | 0.771 | 0.121 | 25.85 | 2.1 |

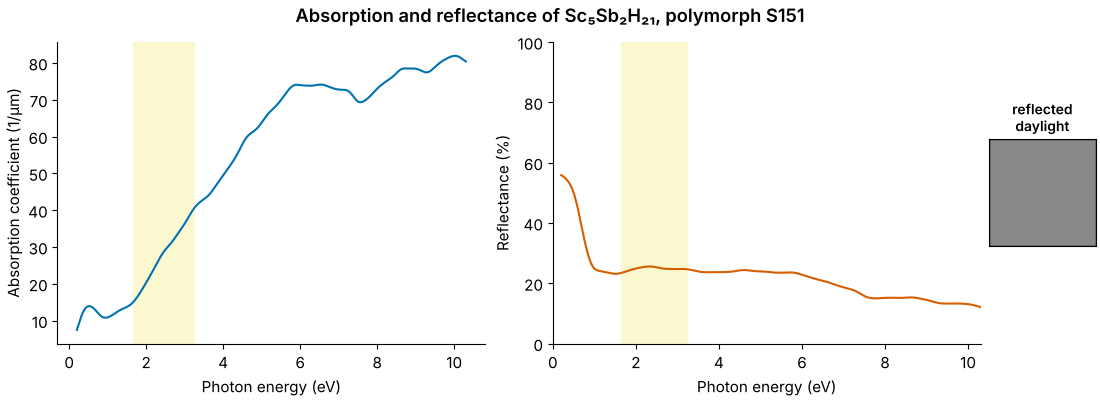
The absorption coefficient of the mean permittivity (left), and the reflectance face on as a mean over polarisations, smoothed by 0.05 eV (middle). Yellow marks the visible range. The square is the colour of reflected daylight.

Reflected daylight has the CIELAB coordinates L* 57, a* -1, b* 1, which is grey.

These are the most prominent peaks of the mean ε₂ between bands below 10 eV, after smoothing by 0.1 eV.

| Energy (eV) | ε₂ |
| --- | --- |
| 2.40 | 5.49 |

#### Energy loss and films

A fast electron loses energy in proportion to −Im(1/ε), which peaks at a plasmon, where ε₁ passes through zero. A peak at which ε₁ stays far from zero comes from transitions between bands, and the main plasmon can lie above the range shown. Local fields, which are left out, move such peaks.

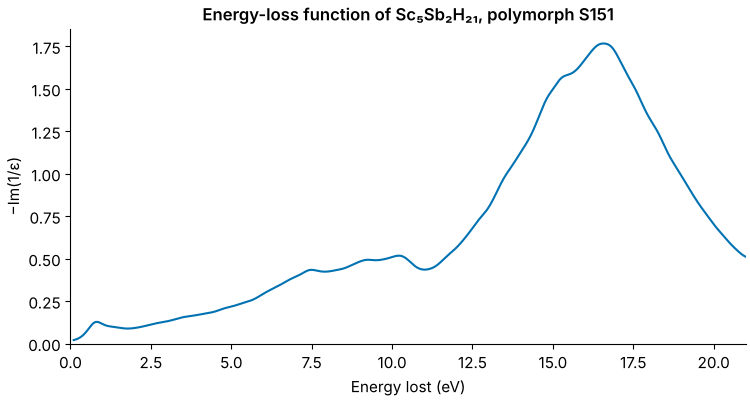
The loss function of the mean permittivity, as fast electrons would see it at small angles, smoothed by 0.1 eV.

| Peak (eV) | −Im(1/ε) | ε₁ there | ε₂ there |
| --- | --- | --- | --- |
| 16.58 | 1.77 | 0.22 | 0.45 |

A free-standing film of thickness d passes the share |(1 − r²) e^(iδ) / (1 − r² e^(2iδ))|² of the light, with r = (√ε − 1)/(√ε + 1) and δ = 2π √ε d/λ. The table gives it in %, for the mean permittivity.

| Wavelength (nm) | 5 nm | 20 nm | 50 nm |
| --- | --- | --- | --- |
| 193 | 64.9 | 23.0 | 2.8 |
| 248 | 62.2 | 22.6 | 3.8 |
| 355 | 67.1 | 28.7 | 9.1 |
| 405 | 68.4 | 30.1 | 10.9 |
| 486 | 71.9 | 34.0 | 14.3 |
| 589 | 76.2 | 39.3 | 18.4 |
| 656 | 79.4 | 43.9 | 21.5 |
| 1064 | 86.8 | 59.0 | 32.8 |
| 1550 | 88.6 | 64.1 | 38.1 |
| 2500 | 83.7 | 53.1 | 26.7 |

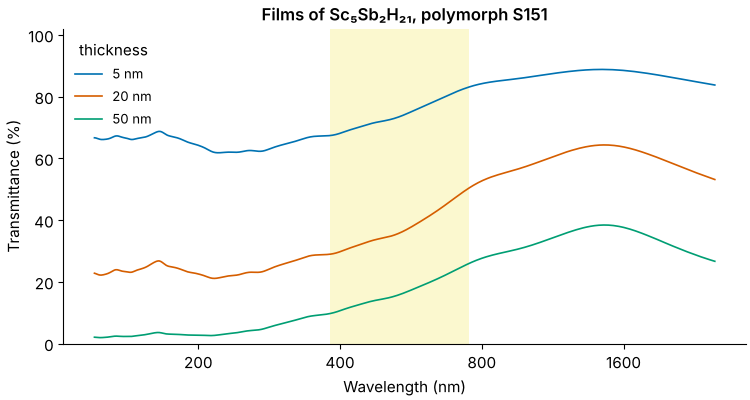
The transmittance of free-standing films of fine grains. Yellow marks the visible range.

#### Error bars

Each value was found again on each mesh alone. Its error bar is their standard deviation. The meshes are close to each other, and all have the same count along a₃, so that covers only part of the sampling's error, and not the smearing, the functional or the assumed damping.

|  | Value | 6×5×2 | 6×6×2 | 7×7×2 | ± |
| --- | --- | --- | --- | --- | --- |
| Plasma energy of the free electrons, as a root mean square (eV) | 0.87 | 0.81 | 0.85 | 0.95 | 0.07 |
| Greatest principal plasma energy (eV) | 1.33 | 1.24 | 1.29 | 1.46 | 0.11 |
| Reflectance at 193 nm (%) | 21.1 | 21.2 | 21.0 | 21.1 | 0.1 |
| Reflectance at 450 nm (%) | 24.8 | 24.8 | 24.6 | 24.9 | 0.1 |
| Reflectance at 589 nm (%) | 25.2 | 25.0 | 25.3 | 25.3 | 0.1 |
| Reflectance at 1550 nm (%) | 31.9 | 32.2 | 31.3 | 32.3 | 0.6 |

#### Limits

The filling is smeared by 0.2 eV, which lowers the plasma energy of a band not much wider than that. The error bars don't cover it.

Along an axis with only two k-points symmetry can cancel the velocity, so VASP's plasma energy along it is probably too low, and a value near zero isn't a result.

n, k, α, the loss function and the films use the plain mean of ε, which is rough wherever ε₁ has unlike signs along the axes.



Further known sources of error: the limited number of empty bands.
